# Simulated properties of Sr2HSN, polymorph S139

The nominal charges in Sr2HSN are Sr +2, H +1, S -2 and N -3. A structure search gave the polymorphs and their orderings their names. “The learned potential” is the interatomic potential of that search. These logs supplement a report on the compound, whose other calculations supply the inputs that aren't derived here.

S139, an ordered state, as relaxed in r²SCAN+rVV10 with no U, in fractional coordinates:
P21/c; a 8.100, b 6.052, c 7.982, α 90.0, β 90.6, γ 90.0
Sr 4e 0.897 0.817 0.134
Sr 4e 0.640 0.256 0.372
H 4e 0.139 0.884 0.398
S 4e 0.634 0.742 0.882
N 4e 0.123 0.717 0.377
Sr has 5 or 6 S/N at 2.42–3.04 Å; H has 1 N at 1.03 Å.
By those neighbours, the Sr polyhedra share corners and edges with one another and form a three-dimensional network; no two H share an anion. All the bonds between cations and anions together form a three-dimensional network.

A calculation below may use another cell or other axes, or relax the structure again.

## Thermal expansion and heat capacity of polymorph S139

The phonons here are calculated in the learned interatomic potential that was used for the structure search.

A harmonic crystal doesn't expand. A real one does because its frequencies change with strain, so that straining it can lower the phonons' free energy at the cost of some elastic energy. Two routes are taken. The first expands to first order about the static structure, which gives every direction. The second finds the least of the free energy over several volumes, which also gives the bulk modulus against temperature, but it keeps the static shape of the cell at each volume. Neither includes the change of frequency that the phonons' own amplitudes bring.

### Polymorph S139

The structure (P2_1/c, 20 atoms) was taken from DFT and relaxed again in the learned potential, since phonons need a structure at rest in the forces that are used. Its volume went from 19.563 to 19.405 Å³ per atom, a change of −0.8%, and the furthest that an atom moved within the cell was 0.018 Å. The conventional cell is then a = 8.076, b = 6.034 and c = 7.964 Å, with α = 90.0°, β = 90.6° and γ = 90.0°.

The force constants come from moving each of the 20 atoms of the primitive cell by ±0.02 Å along three axes, in a supercell of 280 atoms whose shortest repeat is 18.1 Å. On a mesh of 12×8×8 wave vectors, which avoids Γ, the frequencies reach 99.01 THz and average 12.89 THz. The lowest is 0.23 THz, so none is imaginary.

The mesh's modes are spread as follows, per atom of the crystal. Each mode is divided among the elements by their shares of its kinetic energy.

| Frequency (THz) | All | H | N | S | Sr |
| --- | --- | --- | --- | --- | --- |
| 0.00 to 3.30 | 0.6062 | 0.0119 | 0.0188 | 0.0463 | 0.5293 |
| 3.30 to 6.60 | 0.8859 | 0.0157 | 0.0364 | 0.2472 | 0.5867 |
| 6.60 to 9.90 | 0.7827 | 0.1122 | 0.3123 | 0.2950 | 0.0631 |
| 9.90 to 13.20 | 0.3251 | 0.0966 | 0.1991 | 0.0110 | 0.0184 |
| 13.20 to 16.50 | 0.1128 | 0.0976 | 0.0137 | 0.0003 | 0.0012 |
| 16.50 to 19.80 | 0.0872 | 0.0789 | 0.0068 | 0.0003 | 0.0013 |
| 95.72 to 99.02 | 0.2000 | 0.1872 | 0.0128 | 0.0000 | 0.0000 |

#### Heat capacity and entropy

With x = hν/kT, a mode adds k·x²eˣ/(eˣ − 1)² to the heat capacity, k[x/(eˣ − 1) − ln(1 − e⁻ˣ)] to the entropy, and hν/2 + kT ln(1 − e⁻ˣ) to the free energy. These are averaged over the mesh, and given per atom. The mean square frequency is 709.23 THz², which corresponds to a Debye temperature of (h/k)·√(5⟨ν²⟩/3) = 1650 K.

| T (K) | Free energy (meV) | Energy (meV) | Entropy (k) | Cv (k) | Cv (J/(g K)) |
| --- | --- | --- | --- | --- | --- |
| 0 | 79.97 | 79.97 | 0.0000 | 0.0000 | 0.0000 |
| 30 | 79.91 | 80.13 | 0.0850 | 0.2351 | 0.0440 |
| 40 | 79.80 | 80.42 | 0.1785 | 0.4263 | 0.0797 |
| 50 | 79.60 | 80.87 | 0.2948 | 0.6234 | 0.1166 |
| 75 | 78.61 | 82.72 | 0.6359 | 1.0767 | 0.2013 |
| 100 | 76.85 | 85.44 | 0.9976 | 1.4399 | 0.2693 |
| 125 | 74.31 | 88.86 | 1.3502 | 1.7172 | 0.3211 |
| 150 | 71.04 | 92.79 | 1.6827 | 1.9272 | 0.3604 |
| 200 | 62.47 | 101.76 | 2.2794 | 2.2103 | 0.4133 |
| 250 | 51.52 | 111.68 | 2.7926 | 2.3818 | 0.4454 |
| 300 | 38.51 | 122.20 | 3.2372 | 2.4910 | 0.4658 |
| 350 | 23.70 | 133.10 | 3.6270 | 2.5637 | 0.4794 |
| 400 | 7.32 | 144.26 | 3.9728 | 2.6143 | 0.4889 |
| 450 | −10.48 | 155.60 | 4.2829 | 2.6508 | 0.4957 |
| 500 | −29.55 | 167.09 | 4.5637 | 2.6783 | 0.5008 |
| 600 | −71.06 | 190.35 | 5.0557 | 2.7175 | 0.5082 |
| 700 | −116.48 | 213.89 | 5.4769 | 2.7457 | 0.5134 |
| 800 | −165.30 | 237.65 | 5.8451 | 2.7688 | 0.5178 |
| 900 | −217.10 | 261.60 | 6.1724 | 2.7891 | 0.5216 |
| 1000 | −271.58 | 285.72 | 6.4672 | 2.8076 | 0.5250 |

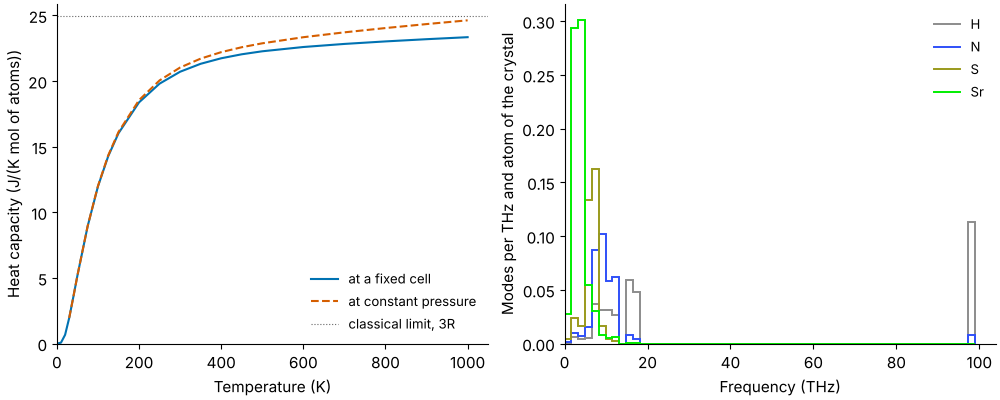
The lattice's heat capacity in S139 (left), and the density of the phonons from which it comes, divided among the elements by their shares of each mode's kinetic energy (right).

#### Stiffness

The cell was strained by ±0.6% in each of the six Voigt directions, with shears as engineering strains, and its atoms were relaxed each time. x, y and z are the Cartesian axes in which the conventional cell's unit vectors are a = (1.000, 0.000, 0.000), b = (0.000, 1.000, 0.000), c = (−0.011, 0.000, 1.000). Stresses are in GPa, and positive in tension.

| Strain | xx | yy | zz | yz | xz | xy | Energy (meV/atom) | Largest shift (Å) |
| --- | --- | --- | --- | --- | --- | --- | --- | --- |
| +xx | 0.700 | 0.136 | 0.236 | 0.000 | −0.001 | 0.000 | 0.256 | 0.007 |
| −xx | −0.722 | −0.135 | −0.252 | 0.000 | 0.002 | 0.000 | 0.261 | 0.007 |
| +yy | 0.135 | 0.527 | 0.122 | 0.000 | 0.032 | 0.000 | 0.185 | 0.022 |
| −yy | −0.139 | −0.537 | −0.126 | 0.000 | −0.038 | 0.000 | 0.193 | 0.025 |
| +zz | 0.236 | 0.125 | 0.667 | 0.000 | 0.006 | 0.000 | 0.243 | 0.009 |
| −zz | −0.251 | −0.125 | −0.688 | 0.000 | −0.005 | 0.000 | 0.249 | 0.009 |
| +yz | −0.001 | 0.006 | 0.000 | 0.107 | 0.000 | 0.054 | 0.039 | 0.031 |
| −yz | −0.001 | 0.006 | 0.000 | −0.107 | 0.000 | −0.054 | 0.039 | 0.031 |
| +xz | −0.008 | 0.034 | −0.001 | 0.000 | 0.297 | 0.000 | 0.108 | 0.004 |
| −xz | −0.004 | −0.042 | −0.012 | 0.000 | −0.296 | 0.000 | 0.107 | 0.004 |
| +xy | 0.001 | 0.007 | −0.002 | 0.054 | 0.000 | 0.066 | 0.024 | 0.043 |
| −xy | 0.001 | 0.007 | −0.002 | −0.054 | 0.000 | −0.065 | 0.023 | 0.044 |

Each column of the stiffness is the difference between two such stresses over 0.012. So C₁₁ = (0.700 − (−0.722))/0.012 = 118.5 GPa. Making the matrix symmetric and giving it the relaxed structure's symmetry changes no entry by more than 0.3 GPa.

| C (GPa) | xx | yy | zz | yz | xz | xy |
| --- | --- | --- | --- | --- | --- | --- |
| xx | 118.5 | 22.7 | 40.6 | 0.0 | −0.3 | 0.0 |
| yy | 22.7 | 88.7 | 20.8 | 0.0 | 6.1 | 0.0 |
| zz | 40.6 | 20.8 | 112.9 | 0.0 | 0.9 | 0.0 |
| yz | 0.0 | 0.0 | 0.0 | 17.8 | 0.0 | 9.0 |
| xz | −0.3 | 6.1 | 0.9 | 0.0 | 49.4 | 0.0 |
| xy | 0.0 | 0.0 | 0.0 | 9.0 | 0.0 | 10.9 |

Its least eigenvalue is 4.7 GPa, so it resists every strain. Its inverse is the compliance S, and one over the sum of S's upper left nine entries is the static bulk modulus under even pressure, 52.2 GPa.

#### Grüneisen parameters

The force constants were calculated again in each of the twelve strained cells. A mode with eigenvector e and angular frequency ω then has γᵢ = −⟨e|∂D/∂εᵢ|e⟩/(2ω²) = −∂ln ω/∂εᵢ, where D is the dynamical matrix, and its volume parameter is the mean of γ along x, y and z. The optical modes at Γ are these. Each tensor is given the relaxed structure's symmetry, since a supercell can have less. Modes within 0.005 THz share their mean. No separate long-range electric term is added to the phonons, so the splitting of longitudinal from transverse optical modes is missing at Γ and rough near it.

| Mode | THz | Mostly | γ xx | γ yy | γ zz | γ volume |
| --- | --- | --- | --- | --- | --- | --- |
| 4 | 1.96 | Sr 75% | −4.03 | −12.00 | 4.92 | −3.71 |
| 5 | 1.97 | Sr 80% | 0.22 | −0.58 | −1.77 | −0.71 |
| 6 | 2.46 | Sr 81% | −0.59 | −1.81 | 1.04 | −0.45 |
| 7 | 2.46 | Sr 84% | −0.59 | −1.81 | 1.04 | −0.45 |
| 8 | 2.70 | Sr 84% | −1.20 | 0.82 | 0.70 | 0.11 |
| 9 | 2.96 | Sr 87% | −0.13 | −0.24 | −0.35 | −0.24 |
| 10 | 2.99 | Sr 98% | 2.48 | −0.12 | 2.01 | 1.45 |
| 11 | 3.06 | Sr 88% | 0.89 | −0.19 | 1.68 | 0.79 |
| 12 | 3.09 | Sr 92% | 2.18 | −0.05 | 2.12 | 1.42 |
| 13 | 3.14 | Sr 89% | 1.05 | 0.07 | 1.40 | 0.84 |
| 14 | 3.27 | Sr 97% | 2.73 | −0.24 | 2.30 | 1.60 |
| 15 | 3.32 | Sr 98% | 2.71 | 0.39 | 2.55 | 1.88 |
| 16 | 3.44 | Sr 91% | 1.43 | 0.05 | −0.08 | 0.47 |
| 17 | 3.93 | Sr 90% | 0.91 | 0.42 | 0.70 | 0.68 |
| 18 | 4.30 | Sr 91% | 1.42 | −0.57 | 1.90 | 0.92 |
| 19 | 4.42 | Sr 91% | 1.79 | 0.40 | 1.99 | 1.39 |
| 20 | 4.63 | Sr 99% | 0.95 | 0.72 | 1.05 | 0.91 |
| 21 | 4.85 | Sr 97% | 1.69 | −0.54 | 2.21 | 1.12 |
| 22 | 4.95 | Sr 95% | 2.47 | 0.00 | 1.65 | 1.37 |
| 23 | 5.05 | Sr 95% | 2.70 | −0.03 | 1.88 | 1.51 |
| 24 | 5.19 | Sr 93% | 1.27 | 0.00 | 1.98 | 1.08 |
| 25 | 5.52 | S 76% | 0.83 | 5.04 | 0.02 | 1.96 |
| 26 | 5.64 | S 68% | −0.41 | 6.67 | −0.26 | 2.00 |
| 27 | 5.74 | S 79% | 0.50 | 5.38 | 0.00 | 1.96 |
| 28 | 6.21 | S 78% | 0.46 | 4.19 | 0.46 | 1.71 |
| 29 | 6.23 | S 36% | 3.02 | −0.39 | 3.26 | 1.96 |
| 30 | 6.37 | S 72% | 2.61 | 0.96 | 2.33 | 1.97 |
| 31 | 6.46 | S 81% | 2.45 | 1.21 | 1.41 | 1.69 |
| 32 | 6.58 | N 51% | 3.18 | 0.43 | 3.32 | 2.31 |
| 33 | 6.60 | S 50% | 1.93 | −1.09 | 2.97 | 1.27 |
| 34 | 6.71 | S 77% | 1.96 | 0.69 | 2.33 | 1.66 |
| 35 | 6.81 | S 44% | 2.31 | −1.54 | 2.86 | 1.21 |
| 36 | 6.93 | S 51% | 2.89 | −1.15 | 2.95 | 1.56 |
| 37 | 7.13 | N 57% | 2.96 | 0.63 | 3.21 | 2.27 |
| 38 | 7.31 | N 48% | 2.58 | −0.86 | 2.32 | 1.35 |
| 39 | 7.43 | S 65% | 2.21 | −0.44 | 2.26 | 1.34 |
| 40 | 7.45 | S 75% | 1.49 | −1.53 | 2.08 | 0.68 |
| 41 | 7.89 | N 48% | 0.67 | −2.72 | 3.16 | 0.37 |
| 42 | 8.58 | N 74% | 1.50 | −1.82 | 2.02 | 0.57 |
| 43 | 8.69 | N 48% | 0.98 | −0.74 | 2.61 | 0.95 |
| 44 | 8.99 | N 65% | 1.92 | 0.00 | 1.80 | 1.24 |
| 45 | 9.51 | N 67% | 0.68 | −1.85 | 0.95 | −0.07 |
| 46 | 9.82 | N 78% | 0.16 | −2.21 | 0.31 | −0.58 |
| 47 | 10.25 | N 60% | 0.88 | −1.99 | 1.98 | 0.29 |
| 48 | 10.74 | N 62% | 0.72 | −0.85 | 0.93 | 0.27 |
| 49 | 11.07 | N 83% | 0.41 | −1.06 | −0.43 | −0.36 |
| 50 | 11.45 | N 69% | −0.86 | −1.72 | 1.06 | −0.51 |
| 51 | 11.63 | N 60% | 1.08 | −1.43 | 0.61 | 0.09 |
| 52 | 12.03 | H 69% | 0.17 | −2.39 | 1.40 | −0.27 |
| 53 | 16.06 | H 84% | 1.04 | 2.09 | 1.12 | 1.42 |
| 54 | 16.36 | H 80% | 0.98 | 2.13 | 1.13 | 1.41 |
| 55 | 16.77 | H 91% | 0.94 | 2.02 | 1.19 | 1.38 |
| 56 | 17.20 | H 93% | 0.91 | 1.76 | 1.24 | 1.31 |
| 57 | 98.82 | H 94% | −0.02 | 0.45 | −0.06 | 0.13 |
| 58 | 98.84 | H 94% | −0.02 | 0.45 | −0.06 | 0.12 |
| 59 | 98.88 | H 94% | −0.02 | 0.45 | −0.06 | 0.12 |
| 60 | 98.93 | H 94% | −0.02 | 0.44 | −0.06 | 0.12 |

Over the whole mesh, with the branches numbered by frequency at each wave vector:

| Branch | Range (THz) | Mean γ | Its standard deviation | Heat capacity at 300 K (k) | Mostly |
| --- | --- | --- | --- | --- | --- |
| 1 | 0.23 to 2.09 | −1.57 | 1.30 | 0.995 | Sr 81% |
| 2 | 0.38 to 2.25 | −0.62 | 1.28 | 0.994 | Sr 83% |
| 3 | 0.61 to 2.45 | −0.08 | 1.17 | 0.991 | Sr 83% |
| 4 | 1.77 to 2.54 | −0.18 | 1.00 | 0.989 | Sr 84% |
| 5 | 1.97 to 2.90 | 0.37 | 0.75 | 0.987 | Sr 86% |
| 6 | 2.24 to 2.95 | 0.43 | 0.59 | 0.986 | Sr 87% |
| 7 | 2.44 to 3.02 | 0.73 | 0.51 | 0.984 | Sr 89% |
| 8 | 2.58 to 3.07 | 0.89 | 0.40 | 0.983 | Sr 90% |
| 9 | 2.72 to 3.16 | 0.81 | 0.46 | 0.981 | Sr 90% |
| 10 | 2.85 to 3.22 | 0.87 | 0.44 | 0.980 | Sr 90% |
| 11 | 2.98 to 3.48 | 1.02 | 0.37 | 0.979 | Sr 91% |
| 12 | 3.06 to 3.70 | 1.02 | 0.36 | 0.978 | Sr 92% |
| 13 | 3.13 to 3.76 | 1.09 | 0.29 | 0.976 | Sr 93% |
| 14 | 3.21 to 3.81 | 1.06 | 0.24 | 0.975 | Sr 93% |
| 15 | 3.32 to 3.90 | 1.09 | 0.23 | 0.973 | Sr 93% |
| 16 | 3.41 to 3.96 | 1.08 | 0.23 | 0.971 | Sr 93% |
| 17 | 3.62 to 4.22 | 1.09 | 0.23 | 0.968 | Sr 91% |
| 18 | 3.76 to 4.32 | 1.09 | 0.20 | 0.965 | Sr 91% |
| 19 | 4.06 to 4.47 | 1.11 | 0.23 | 0.961 | Sr 91% |
| 20 | 4.17 to 4.60 | 1.11 | 0.25 | 0.960 | Sr 92% |
| 21 | 4.28 to 5.06 | 1.19 | 0.23 | 0.955 | Sr 89% |
| 22 | 4.39 to 5.10 | 1.19 | 0.25 | 0.954 | Sr 89% |
| 23 | 4.55 to 5.27 | 1.26 | 0.20 | 0.951 | Sr 91% |
| 24 | 4.75 to 5.28 | 1.10 | 0.19 | 0.948 | Sr 90% |
| 25 | 5.54 to 5.73 | 1.82 | 0.16 | 0.935 | S 79% |
| 26 | 5.57 to 5.78 | 1.81 | 0.15 | 0.934 | S 80% |
| 27 | 5.74 to 6.29 | 1.80 | 0.12 | 0.928 | S 79% |
| 28 | 5.89 to 6.33 | 1.70 | 0.06 | 0.925 | S 80% |
| 29 | 6.26 to 6.70 | 1.73 | 0.13 | 0.915 | S 62% |
| 30 | 6.43 to 6.72 | 1.67 | 0.11 | 0.913 | S 66% |
| 31 | 6.48 to 6.87 | 1.65 | 0.17 | 0.910 | S 55% |
| 32 | 6.57 to 6.90 | 1.66 | 0.17 | 0.909 | S 61% |
| 33 | 6.60 to 6.99 | 1.62 | 0.23 | 0.906 | S 61% |
| 34 | 6.72 to 7.08 | 1.62 | 0.26 | 0.904 | S 58% |
| 35 | 6.84 to 7.23 | 1.40 | 0.24 | 0.900 | S 53% |
| 36 | 6.93 to 7.33 | 1.30 | 0.30 | 0.897 | S 56% |
| 37 | 7.13 to 7.54 | 1.22 | 0.45 | 0.893 | S 51% |
| 38 | 7.26 to 7.58 | 1.14 | 0.34 | 0.890 | S 50% |
| 39 | 7.39 to 7.83 | 1.04 | 0.26 | 0.886 | S 40% |
| 40 | 7.46 to 7.99 | 0.79 | 0.29 | 0.882 | S 38% |
| 41 | 7.93 to 8.55 | 0.96 | 0.56 | 0.865 | N 59% |
| 42 | 8.31 to 8.76 | 1.11 | 0.45 | 0.858 | N 65% |
| 43 | 8.54 to 9.42 | 1.22 | 0.34 | 0.851 | N 71% |
| 44 | 8.62 to 9.51 | 1.04 | 0.47 | 0.845 | N 68% |
| 45 | 9.17 to 10.00 | −0.19 | 0.26 | 0.831 | N 60% |
| 46 | 9.38 to 10.71 | 0.07 | 0.19 | 0.814 | N 64% |
| 47 | 10.14 to 11.14 | −0.13 | 0.17 | 0.782 | N 52% |
| 48 | 10.61 to 11.37 | −0.12 | 0.16 | 0.776 | N 54% |
| 49 | 11.04 to 12.02 | 0.00 | 0.14 | 0.761 | N 69% |
| 50 | 11.39 to 12.07 | −0.01 | 0.18 | 0.751 | N 70% |
| 51 | 11.56 to 12.81 | −0.08 | 0.11 | 0.737 | N 65% |
| 52 | 11.65 to 12.95 | −0.04 | 0.10 | 0.728 | N 55% |
| 53 | 16.05 to 16.31 | 1.48 | 0.03 | 0.590 | H 86% |
| 54 | 16.14 to 16.41 | 1.45 | 0.04 | 0.585 | H 86% |
| 55 | 16.38 to 17.16 | 1.33 | 0.03 | 0.570 | H 90% |
| 56 | 16.53 to 17.34 | 1.28 | 0.03 | 0.560 | H 91% |
| 57 | 98.82 to 98.96 | 0.13 | 0.00 | 0.000 | H 94% |
| 58 | 98.83 to 98.97 | 0.12 | 0.00 | 0.000 | H 94% |
| 59 | 98.88 to 99.00 | 0.12 | 0.00 | 0.000 | H 94% |
| 60 | 98.91 to 99.01 | 0.12 | 0.00 | 0.000 | H 94% |

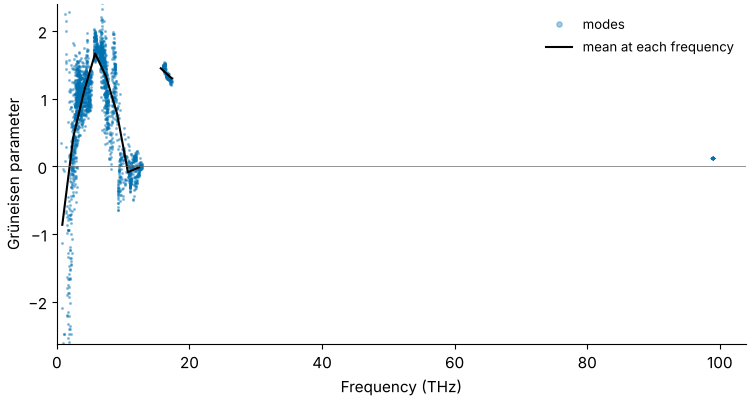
The volume Grüneisen parameters of 2,500 modes of S139 picked at random from the mesh, of which 13 lie outside the plot. A positive one softens as the crystal swells. Modes with a negative one hold 14.3% of the heat capacity at 300 K.

#### Expansion to first order

Warming at a fixed cell builds up a thermal pressure, positive in compression, whose slope with temperature is Σ c·γᵢ/V over the modes, where c is a mode's heat capacity. Letting the cell yield turns that into α = S·Σ c·γ/V. At 300 K, Cv = 2.4910 k per atom and V = 19.405 Å³ per atom, so Cv/V = 1.7723 MPa/K.

| Direction | γ, weighted by heat capacity | Thermal pressure's slope (MPa/K) | α (10⁻⁶/K) |
| --- | --- | --- | --- |
| xx | 1.176 | 2.084 | 11.68 |
| yy | −0.084 | −0.149 | −10.21 |
| zz | 1.612 | 2.857 | 22.96 |
| yz | 0.000 | 0.000 | 0.00 |
| xz | 0.041 | 0.073 | 2.38 |
| xy | 0.000 | 0.000 | 0.00 |

The first three add up to a volume coefficient of 24.4×10⁻⁶/K, and the shears are engineering strains. The tensor's principal values are −10.2, 11.6, 23.1×10⁻⁶/K. Zero-point motion alone swells the static cell by 0.60% in volume. The heat capacity at constant pressure adds T·V·α·C·α, which is 0.0386 k per atom at 300 K.

| T (K) | γ = αBV/Cv | α along a (10⁻⁶/K) | along b | along c | α volume | Volume over the static one (%) | Cp (J/(K mol of atoms)) |
| --- | --- | --- | --- | --- | --- | --- | --- |
| 30 | −0.164 | 0.12 | −3.93 | 3.28 | −0.53 | 0.595 | 1.956 |
| 40 | 0.163 | 0.73 | −4.90 | 5.11 | 0.95 | 0.595 | 3.547 |
| 50 | 0.362 | 1.56 | −5.31 | 6.82 | 3.08 | 0.597 | 5.187 |
| 75 | 0.601 | 3.94 | −5.82 | 10.71 | 8.83 | 0.612 | 8.967 |
| 100 | 0.680 | 6.05 | −6.64 | 13.94 | 13.35 | 0.640 | 12.009 |
| 125 | 0.705 | 7.65 | −7.55 | 16.41 | 16.51 | 0.678 | 14.343 |
| 150 | 0.713 | 8.82 | −8.33 | 18.26 | 18.74 | 0.722 | 16.123 |
| 200 | 0.717 | 10.31 | −9.37 | 20.66 | 21.62 | 0.824 | 18.549 |
| 250 | 0.718 | 11.16 | −9.91 | 22.06 | 23.33 | 0.936 | 20.050 |
| 300 | 0.719 | 11.68 | −10.21 | 22.93 | 24.42 | 1.056 | 21.032 |
| 350 | 0.719 | 12.01 | −10.38 | 23.50 | 25.16 | 1.180 | 21.710 |
| 400 | 0.720 | 12.24 | −10.49 | 23.88 | 25.67 | 1.307 | 22.203 |
| 450 | 0.720 | 12.40 | −10.56 | 24.16 | 26.04 | 1.437 | 22.578 |
| 500 | 0.720 | 12.52 | −10.60 | 24.36 | 26.32 | 1.567 | 22.877 |
| 600 | 0.720 | 12.68 | −10.65 | 24.63 | 26.69 | 1.833 | 23.341 |
| 700 | 0.719 | 12.77 | −10.66 | 24.79 | 26.94 | 2.101 | 23.712 |
| 800 | 0.718 | 12.83 | −10.65 | 24.89 | 27.12 | 2.371 | 24.039 |
| 900 | 0.716 | 12.87 | −10.62 | 24.96 | 27.25 | 2.643 | 24.341 |
| 1000 | 0.714 | 12.90 | −10.59 | 25.00 | 27.35 | 2.916 | 24.627 |

Under 30 K the mesh is too coarse for the few modes that count.

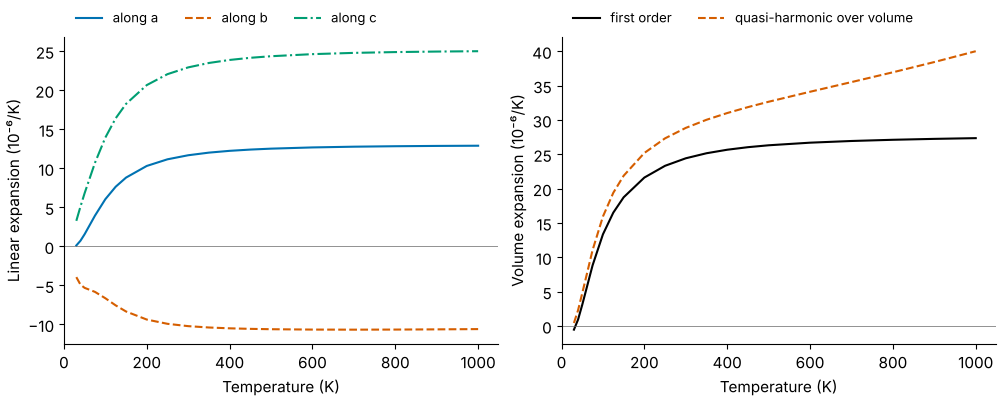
The coefficients of thermal expansion of S139, along the conventional cell's axes to first order (left) and of its volume (right). The quasi-harmonic curve ends where its least free energy leaves the volumes in the fit, or at 1,000 K.

#### The quasi-harmonic approximation over volume

At each of these volumes the cell's shape and the atoms were relaxed in the static potential, and the phonons were calculated again. Energies are in meV per atom, the static one being measured from the static minimum.

| Change (%) | Volume (Å³/atom) | Static energy | Static pressure (GPa) | Lowest mode (THz) | Mean (THz) | Phonons' free energy at 0 K | 300 K | 600 K | 900 K | In the fit |
| --- | --- | --- | --- | --- | --- | --- | --- | --- | --- | --- |
| −3.5 | 18.726 | 4.12 | 2.015 | 0.10i | 13.145 | 81.54 | 41.11 | −66.59 | −210.68 | no |
| −2.0 | 19.017 | 1.30 | 1.099 | 0.21 | 13.032 | 80.84 | 40.03 | −68.44 | −213.33 | yes |
| −1.0 | 19.211 | 0.32 | 0.533 | 0.23 | 12.959 | 80.39 | 39.26 | −69.76 | −215.23 | yes |
| 0.0 | 19.405 | 0.00 | 0.000 | 0.22 | 12.891 | 79.97 | 38.51 | −71.05 | −217.09 | yes |
| 1.0 | 19.599 | 0.31 | −0.506 | 0.24 | 12.844 | 79.68 | 38.02 | −71.89 | −218.29 | yes |
| 2.0 | 19.793 | 1.22 | −0.999 | 0.23 | 12.784 | 79.30 | 37.23 | −73.32 | −220.38 | yes |
| 3.5 | 20.084 | 3.66 | −1.675 | 0.22 | 12.702 | 78.80 | 36.09 | −75.42 | −223.46 | yes |
| 5.0 | 20.375 | 7.27 | −2.294 | 0.22 | 12.636 | 78.38 | 35.07 | −77.30 | −226.23 | yes |
| 7.0 | 20.764 | 13.75 | −3.038 | 0.21 | 12.555 | 77.89 | 33.69 | −79.91 | −230.08 | yes |
| 9.5 | 21.249 | 24.21 | −3.848 | 0.19 | 12.468 | 77.35 | 31.94 | −83.28 | −235.07 | yes |

Modes that are imaginary or under 0.1 THz are left out of the sums, and take their entropy with them. So the fit uses the longest run of volumes round the static one in which a real lowest mode keeps a third of its frequency, the share that is left out changes by under 0.05%, the cell relaxed, and the results lie on smooth curves.

The static energy is fitted by a third-order Birch–Murnaghan curve, which gives the calculated pressures within 0.02 GPa, and the phonons' free energy by a parabola, which misses it at 300 K by at most 0.127 meV per atom. Their sum F is least at the equilibrium volume. There B = V·∂²F/∂V², α = (∂s/∂V)/B with s the entropy, and Cp = Cv + T·V·B·α².

| T (K) | Volume (Å³/atom) | B (GPa) | α volume (10⁻⁶/K) | The same to first order | Cp (J/(K mol of atoms)) |
| --- | --- | --- | --- | --- | --- |
| 0 | 19.5175 | 53.0 | 0.0 | 0.0 | 0.000 |
| 50 | 19.5186 | 52.9 | 4.8 | 3.1 | 5.220 |
| 75 | 19.5225 | 52.7 | 11.1 | 8.8 | 9.013 |
| 100 | 19.5292 | 52.4 | 15.9 | 13.3 | 12.043 |
| 125 | 19.5376 | 52.1 | 19.4 | 16.5 | 14.357 |
| 150 | 19.5476 | 51.8 | 21.9 | 18.7 | 16.113 |
| 200 | 19.5710 | 51.2 | 25.2 | 21.6 | 18.492 |
| 250 | 19.5967 | 50.5 | 27.3 | 23.3 | 19.948 |
| 300 | 19.6240 | 49.9 | 28.8 | 24.4 | 20.888 |
| 350 | 19.6531 | 49.3 | 30.0 | 25.2 | 21.527 |
| 400 | 19.6832 | 48.7 | 31.0 | 25.7 | 21.982 |
| 450 | 19.7144 | 48.1 | 31.9 | 26.0 | 22.323 |
| 500 | 19.7462 | 47.5 | 32.7 | 26.3 | 22.591 |
| 600 | 19.8121 | 46.4 | 34.1 | 26.7 | 22.999 |
| 700 | 19.8812 | 45.2 | 35.5 | 26.9 | 23.323 |
| 800 | 19.9532 | 44.0 | 36.9 | 27.1 | 23.614 |
| 900 | 20.0285 | 42.7 | 38.4 | 27.2 | 23.891 |
| 1000 | 20.1072 | 41.5 | 40.0 | 27.4 | 24.163 |

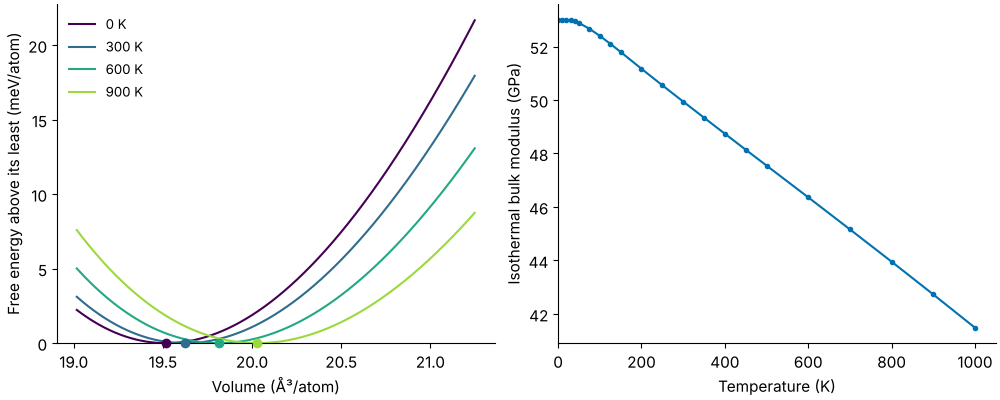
The fitted quasi-harmonic free energy of S139 against volume, each curve measured from its own lowest value, with a dot on each minimum that lies inside the range (left). The bulk modulus is the curvature at the minimum (right).

#### Error bars

The first-order calculation was repeated with a supercell of 160 atoms, a mesh of 8×6×6 and strains of ±1.0%. Its lowest mode is 0.26 THz. At 300 K the two runs give the following.

| Run | α along a (10⁻⁶/K) | along b | along c | α volume | γ = αBV/Cv | Static B (GPa) | Cp (J/(K mol of atoms)) | Entropy (J/(K mol of atoms)) |
| --- | --- | --- | --- | --- | --- | --- | --- | --- |
| Main | 11.68 | −10.21 | 22.93 | 24.42 | 0.72 | 52.16 | 21.03 | 26.92 |
| Repeated | 12.36 | −7.46 | 22.36 | 27.28 | 0.81 | 52.32 | 21.03 | 26.94 |

The fit over volume was repeated without an outer volume.

| Fit | B (GPa) | α volume (10⁻⁶/K) |
| --- | --- | --- |
| All volumes | 49.94 | 28.85 |
| Without the smallest | 50.07 | 28.73 |
| Without the largest | 49.74 | 28.84 |

| Value | Source | Arithmetic | Change |
| --- | --- | --- | --- |
| Volume expansion, first order (10⁻⁶/K) | supercell, mesh and strain | 27.28 − 24.42 | 2.86 |
| Volume expansion, first order (10⁻⁶/K) | the two theories | 28.85 − 24.42 | 4.43 |
| Volume expansion, quasi-harmonic over volume (10⁻⁶/K) | the two theories | 24.42 − 28.85 | −4.43 |
| Volume expansion, quasi-harmonic over volume (10⁻⁶/K) | the fit's range | 28.73 − 28.85 | −0.12 |
| Grüneisen parameter, αBV/Cv | supercell, mesh and strain | 0.81 − 0.72 | 0.09 |
| Grüneisen parameter, αBV/Cv | the two theories | 4.43 × 0.0294, which is BV/Cv in 10⁶ K | 0.13 |
| Cp (J/(K mol of atoms)) | supercell, mesh and strain | 21.03 − 21.03 | 0.00 |
| Cp (J/(K mol of atoms)) | the expansion's bar | 2 × 5.27/44.85 × 0.32, which is Cp − Cv; 44.85 is the sum of the principal expansions without their signs | 0.08 |
| Vibrational entropy (J/(K mol of atoms)) | supercell, mesh and strain | 26.94 − 26.92 | 0.02 |
| Static bulk modulus (GPa) | supercell, mesh and strain | 52.32 − 52.16 | 0.16 |
| Bulk modulus, quasi-harmonic over volume (GPa) | the fit's range | 49.74 − 49.94 | −0.20 |

A value's bar is the root of the sum of the squares of its changes, and at least one in the last place that is printed.

### The polymorph's values

| At 300 K | Value | Error bar | The bar covers |
| --- | --- | --- | --- |
| Volume expansion, first order (10⁻⁶/K) | 24.4 | ±5.3 | supercell, mesh and strain; the two theories |
| Volume expansion, quasi-harmonic over volume (10⁻⁶/K) | 28.8 | ±4.4 | the two theories; the fit's range |
| Grüneisen parameter, αBV/Cv | 0.72 | ±0.16 | supercell, mesh and strain; the two theories |
| Cp (J/(K mol of atoms)) | 21.03 | ±0.08 | supercell, mesh and strain; the expansion's bar |
| Vibrational entropy (J/(K mol of atoms)) | 26.92 | ±0.02 | supercell, mesh and strain |
| Static bulk modulus (GPa) | 52.2 | ±0.2 | supercell, mesh and strain |
| Bulk modulus, quasi-harmonic over volume (GPa) | 49.9 | ±0.2 | the fit's range |
| Cp (J/(g K)) | 0.473 | ±0.002 | supercell, mesh and strain; the expansion's bar |
| Debye temperature of the hot limit, from the mean square frequency (K) | 1650 | not calculated | nothing |

The linear expansion of S139 at 300 K, to first order and in 10⁻⁶/K, is:

| Run | Along a | Along b | Along c | Least principal value | Middle | Greatest |
| --- | --- | --- | --- | --- | --- | --- |
| Main | 11.7 | −10.2 | 22.9 | −10.2 | 11.6 | 23.1 |
| Repeated with other settings | 12.4 | −7.5 | 22.4 | −7.5 | 12.3 | 22.5 |

As a test, six supercells were drawn from the harmonic phonons' own distribution of displacements, with zero-point motion. This is the rms force that the harmonic constants miss in them, as a share of the whole, at the first of 100, 300 and 600 K where it passes 40%. A large share need not shift an element's mean frequency much.

| T (K) | All atoms of S139 | H | N | S | Sr |
| --- | --- | --- | --- | --- | --- |
| 100 | 69% | 70% | 72% | 15% | 33% |

No bar covers anharmonicity beyond the quasi-harmonic level or the functional's error. In S139 69% of the rms force at 100 K isn't harmonic, so its values at that temperature and above are rough. No separate long-range electric term is added to the phonons, so the splitting of longitudinal from transverse optical modes is missing at Γ and rough near it. Values above room temperature assume that the phase survives.

## Thermal conductivity of the lattice of polymorph S139

The phonons here are calculated in the learned interatomic potential that was used for the structure search.

Phonons carry heat in two ways. Each mode travels as a particle until it is scattered, which gives κ = Σ c·v·v·τ/V from its heat capacity c, group velocity v and lifetime τ. Where branches lie closer together than their widths, heat also passes between them like a wave. That second part, the coherence, comes from the terms of the Green–Kubo formula that join two different branches at one wave vector, each weighted by a Lorentzian of their difference in frequency with the sum of their widths. It is negligible in simple crystals, but its share grows with temperature, and it can dominate in large or soft cells. Both need the modes' widths, and so the cubic part of the energy.

### Polymorph S139

The structure (20 atoms in the primitive cell) is at rest in the potential, and its harmonic constants come from a supercell of 280 atoms.

#### How anharmonic it is

Six supercells were drawn at each temperature from the harmonic phonons' own distribution of displacements, with zero-point motion and without modes under 0.3 THz. The measure is the rms of the force that the harmonic constants miss, over the rms of the whole force. Perturbation theory is taken here to be rough where that passes 0.4.

| T (K) | All atoms | H | N | S | Sr |
| --- | --- | --- | --- | --- | --- |
| 100 | 0.692 | 0.701 | 0.716 | 0.154 | 0.327 |
| 300 | 0.806 | 0.839 | 0.829 | 0.221 | 0.390 |
| 600 | 0.988 | 1.050 | 1.053 | 0.306 | 0.524 |

#### Third-order force constants

Each atom of the primitive cell was moved by ±0.03 Å along each axis, together with each atom within 6.14 Å of it, in a supercell of 160 atoms. That took 32,112 supercells. From the force F on a third atom, Φ = −[F(+,+) − F(+,−) − F(−,+) + F(−,−)]/(4h²), where h is the step. The constants were kept for the 19,028 ordered sets of three atoms, the first in the primitive cell, that all lie within that range of one another. They should not depend on the order of the three, and averaging over the orders changed them by 0.89%. They should also sum to zero over any one atom, since moving the whole crystal costs nothing. The cut-off breaks that rule slightly, and restoring it changed them by 0.37%.

#### Widths

A mode decays into two others, or merges with one, at a rate given by the golden rule, and its width is that rate over 2π. The sum runs over a mesh of 288 wave vectors, of which 100 are distinct, with tetrahedra for the conservation of energy. Natural isotopes add a width that doesn't depend on temperature. Widths here are full widths in THz, and a lifetime is τ = 1/(2π × width). These are the optical modes at Γ. The rule fails for a mode that is wider than its frequency, and overstates the isotopes' width in a flat branch. No separate long-range electric term is added to the phonons, so the splitting of longitudinal from transverse optical modes is missing at Γ and rough near it.

| Mode | THz | Width at 100 K | 300 K | 600 K | From isotopes | Lifetime at 300 K (ps) |
| --- | --- | --- | --- | --- | --- | --- |
| 4 | 1.96 | 0.1516 | 0.6211 | 1.2996 | 0.0001 | 0.256 |
| 5 | 1.97 | 0.0216 | 0.0865 | 0.1807 | 0.0001 | 1.84 |
| 6 | 2.46 | 0.0240 | 0.1075 | 0.2274 | 0.0002 | 1.48 |
| 7 | 2.46 | 0.0403 | 0.1802 | 0.3814 | 0.0002 | 0.882 |
| 8 | 2.70 | 0.0080 | 0.0332 | 0.0692 | 0.0002 | 4.77 |
| 9 | 2.96 | 0.0057 | 0.0231 | 0.0481 | 0.0003 | 6.82 |
| 10 | 2.99 | 0.0152 | 0.0668 | 0.1401 | 0.0004 | 2.37 |
| 11 | 3.06 | 0.0099 | 0.0454 | 0.0961 | 0.0004 | 3.48 |
| 12 | 3.09 | 0.0289 | 0.1187 | 0.2481 | 0.0004 | 1.34 |
| 13 | 3.14 | 0.0077 | 0.0324 | 0.0677 | 0.0004 | 4.86 |
| 14 | 3.27 | 0.0147 | 0.0611 | 0.1274 | 0.0004 | 2.59 |
| 15 | 3.32 | 0.0214 | 0.0895 | 0.1871 | 0.0003 | 1.77 |
| 16 | 3.44 | 0.1339 | 0.5609 | 1.1797 | 0.0004 | 0.284 |
| 17 | 3.93 | 0.0322 | 0.1123 | 0.2302 | 0.0003 | 1.41 |
| 18 | 4.30 | 0.0575 | 0.2055 | 0.4222 | 0.0004 | 0.773 |
| 19 | 4.42 | 0.0277 | 0.1079 | 0.2237 | 0.0009 | 1.46 |
| 20 | 4.63 | 0.1383 | 0.4955 | 1.0212 | 0.0002 | 0.321 |
| 21 | 4.85 | 0.0722 | 0.2456 | 0.5024 | 0.0006 | 0.647 |
| 22 | 4.95 | 0.0372 | 0.1271 | 0.2615 | 0.0006 | 1.25 |
| 23 | 5.05 | 0.0443 | 0.1527 | 0.3150 | 0.0004 | 1.04 |
| 24 | 5.19 | 0.0684 | 0.2366 | 0.4838 | 0.0001 | 0.672 |
| 25 | 5.52 | 0.0336 | 0.1134 | 0.2305 | 0.0000 | 1.40 |
| 26 | 5.64 | 0.0673 | 0.2247 | 0.4579 | 0.0129 | 0.670 |
| 27 | 5.74 | 0.0304 | 0.1022 | 0.2077 | 0.0072 | 1.46 |
| 28 | 6.21 | 0.1423 | 0.4891 | 0.9986 | 0.0013 | 0.325 |
| 29 | 6.23 | 0.1680 | 0.5815 | 1.1917 | 0.0000 | 0.274 |
| 30 | 6.37 | 0.0314 | 0.1053 | 0.2143 | 0.0006 | 1.50 |
| 31 | 6.46 | 0.0378 | 0.1174 | 0.2365 | 0.0113 | 1.24 |
| 32 | 6.58 | 0.0940 | 0.3073 | 0.6238 | 0.0024 | 0.514 |
| 33 | 6.60 | 0.1680 | 0.5851 | 1.2062 | 0.0039 | 0.270 |
| 34 | 6.71 | 0.0538 | 0.1568 | 0.3140 | 0.0104 | 0.952 |
| 35 | 6.81 | 0.2454 | 0.8232 | 1.6882 | 0.0060 | 0.192 |
| 36 | 6.93 | 0.1341 | 0.4283 | 0.8702 | 0.0045 | 0.368 |
| 37 | 7.13 | 0.0972 | 0.3144 | 0.6390 | 0.0028 | 0.502 |
| 38 | 7.31 | 0.1681 | 0.5693 | 1.1779 | 0.0019 | 0.279 |
| 39 | 7.43 | 0.1009 | 0.3161 | 0.6415 | 0.0094 | 0.489 |
| 40 | 7.45 | 0.2247 | 0.7883 | 1.6199 | 0.0065 | 0.200 |
| 41 | 7.89 | 0.7032 | 2.8113 | 5.9619 | 0.0007 | 0.0566 |
| 42 | 8.58 | 0.4523 | 1.5824 | 3.2498 | 0.0012 | 0.100 |
| 43 | 8.69 | 0.3614 | 1.1785 | 2.4071 | 0.0017 | 0.135 |
| 44 | 8.99 | 0.3476 | 1.0977 | 2.2225 | 0.0005 | 0.145 |
| 45 | 9.51 | 0.6989 | 2.2584 | 4.6199 | 0.0005 | 0.0705 |
| 46 | 9.82 | 0.7920 | 2.3980 | 4.8324 | 0.0002 | 0.0664 |
| 47 | 10.25 | 0.9387 | 2.4090 | 4.7404 | 0.0003 | 0.0661 |
| 48 | 10.74 | 1.5165 | 3.9868 | 7.8641 | 0.0007 | 0.0399 |
| 49 | 11.07 | 1.1883 | 2.9197 | 5.7014 | 0.0026 | 0.0545 |
| 50 | 11.45 | 0.6339 | 1.5184 | 2.9580 | 0.0011 | 0.105 |
| 51 | 11.63 | 1.2486 | 3.0586 | 5.9795 | 0.0022 | 0.0520 |
| 52 | 12.03 | 1.3733 | 3.2803 | 6.3900 | 0.0034 | 0.0485 |
| 53 | 16.06 | 0.9397 | 1.7903 | 3.3442 | 0.0206 | 0.0879 |
| 54 | 16.36 | 0.4074 | 0.8702 | 1.6607 | 0.0193 | 0.179 |
| 55 | 16.77 | 0.6847 | 1.2706 | 2.3568 | 0.0300 | 0.122 |
| 56 | 17.20 | 0.6045 | 1.1294 | 2.0954 | 0.0241 | 0.138 |
| 57 | 98.82 | 0.0002 | 0.0006 | 0.0011 | the rule fails | none |
| 58 | 98.84 | 0.0000 | 0.0000 | 0.0001 | the rule fails | none |
| 59 | 98.88 | 0.0000 | 0.0001 | 0.0002 | the rule fails | none |
| 60 | 98.93 | 0.0000 | 0.0001 | 0.0003 | the rule fails | none |

Over the whole mesh at 300 K, with the branches numbered by frequency and the means weighted by heat capacity:

| Branch | Mean THz | Heat capacity (kJ/(m³ K)) | Mean speed (km/s) | Mean width (THz) | Particle conductivity (mW/(m K)) |
| --- | --- | --- | --- | --- | --- |
| 1 | 1.46 | 35.3 | 2.004 | 0.1632 | 85.7 |
| 2 | 1.67 | 35.2 | 1.758 | 0.1267 | 155.2 |
| 3 | 2.01 | 35.1 | 1.635 | 0.1632 | 161.2 |
| 4 | 2.22 | 35.2 | 1.105 | 0.1733 | 24.8 |
| 5 | 2.44 | 35.1 | 1.222 | 0.1610 | 46.7 |
| 6 | 2.60 | 35.1 | 0.928 | 0.1577 | 15.7 |
| 7 | 2.73 | 35.0 | 0.913 | 0.1410 | 17.7 |
| 8 | 2.84 | 35.0 | 0.787 | 0.1313 | 12.9 |
| 9 | 2.97 | 34.9 | 0.619 | 0.1698 | 6.1 |
| 10 | 3.05 | 34.9 | 0.542 | 0.1616 | 5.8 |
| 11 | 3.17 | 34.8 | 0.769 | 0.1433 | 14.9 |
| 12 | 3.24 | 34.8 | 0.774 | 0.1473 | 13.2 |
| 13 | 3.36 | 34.7 | 0.733 | 0.1370 | 13.7 |
| 14 | 3.44 | 34.7 | 0.809 | 0.1560 | 13.9 |
| 15 | 3.59 | 34.6 | 0.865 | 0.1530 | 13.5 |
| 16 | 3.71 | 34.5 | 0.897 | 0.1427 | 15.5 |
| 17 | 3.93 | 34.4 | 1.066 | 0.1997 | 15.3 |
| 18 | 4.08 | 34.3 | 0.971 | 0.2389 | 12.2 |
| 19 | 4.30 | 34.2 | 0.725 | 0.2699 | 5.3 |
| 20 | 4.40 | 34.1 | 0.629 | 0.3007 | 3.5 |
| 21 | 4.63 | 34.0 | 0.901 | 0.3200 | 7.6 |
| 22 | 4.71 | 33.9 | 0.839 | 0.3319 | 6.2 |
| 23 | 4.87 | 33.8 | 0.871 | 0.3021 | 6.3 |
| 24 | 4.99 | 33.7 | 0.671 | 0.4037 | 2.6 |
| 25 | 5.62 | 33.3 | 0.253 | 0.1490 | 0.9 |
| 26 | 5.70 | 33.2 | 0.255 | 0.1449 | 0.9 |
| 27 | 5.95 | 33.0 | 0.512 | 0.2037 | 3.4 |
| 28 | 6.08 | 32.9 | 0.451 | 0.3037 | 1.9 |
| 29 | 6.50 | 32.5 | 0.477 | 0.3001 | 1.7 |
| 30 | 6.56 | 32.5 | 0.378 | 0.2832 | 1.2 |
| 31 | 6.67 | 32.4 | 0.420 | 0.3872 | 1.1 |
| 32 | 6.73 | 32.3 | 0.437 | 0.3717 | 1.3 |
| 33 | 6.83 | 32.2 | 0.507 | 0.3457 | 2.0 |
| 34 | 6.90 | 32.2 | 0.550 | 0.3610 | 2.4 |
| 35 | 7.06 | 32.0 | 0.479 | 0.5007 | 1.1 |
| 36 | 7.18 | 31.9 | 0.556 | 0.5142 | 1.8 |
| 37 | 7.34 | 31.8 | 0.576 | 0.6261 | 2.9 |
| 38 | 7.43 | 31.7 | 0.442 | 0.6854 | 0.8 |
| 39 | 7.58 | 31.5 | 0.512 | 0.7927 | 0.7 |
| 40 | 7.71 | 31.4 | 0.706 | 1.1670 | 1.0 |
| 41 | 8.31 | 30.8 | 0.845 | 1.3104 | 1.9 |
| 42 | 8.53 | 30.5 | 0.597 | 1.1099 | 0.8 |
| 43 | 8.77 | 30.3 | 0.847 | 0.9377 | 1.9 |
| 44 | 8.93 | 30.1 | 0.965 | 1.1677 | 2.0 |
| 45 | 9.40 | 29.6 | 0.823 | 2.4204 | 0.7 |
| 46 | 9.90 | 29.0 | 1.730 | 2.2311 | 2.7 |
| 47 | 10.86 | 27.8 | 1.131 | 2.8545 | 1.4 |
| 48 | 11.05 | 27.6 | 0.916 | 2.8986 | 0.7 |
| 49 | 11.48 | 27.1 | 1.031 | 1.9771 | 1.1 |
| 50 | 11.76 | 26.7 | 0.748 | 1.8765 | 0.6 |
| 51 | 12.15 | 26.2 | 1.373 | 1.8810 | 2.0 |
| 52 | 12.38 | 25.9 | 1.415 | 2.0885 | 1.7 |
| 53 | 16.13 | 21.0 | 0.292 | 1.3741 | 0.1 |
| 54 | 16.27 | 20.8 | 0.341 | 0.9824 | 0.2 |
| 55 | 16.68 | 20.3 | 0.861 | 0.9065 | 1.0 |
| 56 | 16.95 | 19.9 | 0.902 | 0.9719 | 1.1 |
| 57 | 98.88 | 0.0 | 0.144 | the rule fails | 0.0 |
| 58 | 98.90 | 0.0 | 0.142 | the rule fails | 0.0 |
| 59 | 98.94 | 0.0 | 0.127 | the rule fails | 0.0 |
| 60 | 98.96 | 0.0 | 0.100 | the rule fails | 0.0 |

The heat capacity comes to 1.77 MJ/(m³ K), and the last column to 0.720 W/(m K). The mean mode moves at 0.81 km/s and has a width of 0.63 THz, against a mean spacing between branches of 99.01/60 = 1.7 THz. Weighted by the particle conductivity, the median speed is 2.52 km/s, the median lifetime 2.1 ps and the median mean free path 4.7 nm.

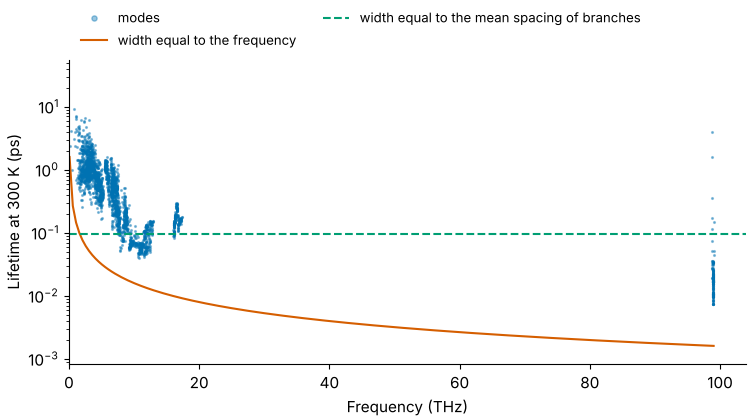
The lifetimes at 300 K of 2,500 modes of S139, picked at random from the mesh's distinct wave vectors. Modes below the dashed line overlap their neighbours, as do some above it where branches crowd. Below the solid line a mode would hardly oscillate, and none of those drawn lies there. The short lifetimes in flat branches from 98.8 THz up are probably artefacts of the rule for isotopes, which fails there.

#### The conductivity

Conductivities are in W/(m K). x, y and z are the Cartesian axes in which the conventional cell's unit vectors are a = (1.000, 0.000, 0.000), b = (0.000, 1.000, 0.000), c = (−0.011, 0.000, 1.000).

| T (K) | xx | yy | zz | yz | xz | xy | Mean as particles | Mean between branches | Mean in total | Width ÷ frequency, capped at 100%, mean by heat capacity |
| --- | --- | --- | --- | --- | --- | --- | --- | --- | --- | --- |
| 50 | 7.979 | 4.338 | 8.970 | 0.000 | −0.302 | 0.000 | 7.015 | 0.081 | 7.096 | 0.6% |
| 100 | 3.127 | 1.941 | 3.545 | 0.000 | −0.069 | 0.000 | 2.657 | 0.214 | 2.871 | 2.0% |
| 150 | 2.028 | 1.333 | 2.288 | 0.000 | −0.043 | 0.000 | 1.584 | 0.299 | 1.883 | 3.6% |
| 200 | 1.577 | 1.086 | 1.763 | 0.000 | −0.037 | 0.000 | 1.128 | 0.348 | 1.476 | 5.3% |
| 300 | 1.180 | 0.874 | 1.293 | 0.000 | −0.034 | 0.000 | 0.720 | 0.395 | 1.116 | 8.5% |
| 400 | 0.994 | 0.778 | 1.070 | 0.000 | −0.034 | 0.000 | 0.532 | 0.415 | 0.947 | 11.5% |
| 500 | 0.882 | 0.723 | 0.936 | 0.000 | −0.033 | 0.000 | 0.422 | 0.425 | 0.847 | 14.6% |
| 600 | 0.806 | 0.687 | 0.845 | 0.000 | −0.032 | 0.000 | 0.351 | 0.429 | 0.779 | 17.5% |
| 750 | 0.725 | 0.652 | 0.750 | 0.000 | −0.031 | 0.000 | 0.280 | 0.430 | 0.709 | 22.0% |
| 900 | 0.668 | 0.629 | 0.683 | 0.000 | −0.030 | 0.000 | 0.233 | 0.427 | 0.660 | 26.2% |

At 300 K the principal values are 0.874, 1.17 and 1.30, and the terms between branches give 35% of the mean. From 300 to 600 K the mean goes as T to the power −0.52, where particles with a classical heat capacity would give −1. The value at 50 K hangs on few modes, and is the least sure.

With the heat capacity C, the mean conductivity gives the diffusivity κ/C, which sets how fast a change of temperature spreads, and the effusivity √(κC), which sets how much heat a surface takes up.

| T (K) | κ (W/(m K)) | C (MJ/(m³ K)) | Diffusivity (mm²/s) | Effusivity (W √s/(m² K)) |
| --- | --- | --- | --- | --- |
| 100 | 2.87 | 1.02 | 2.80 | 1710 |
| 300 | 1.12 | 1.77 | 0.630 | 1410 |
| 600 | 0.779 | 1.93 | 0.403 | 1230 |

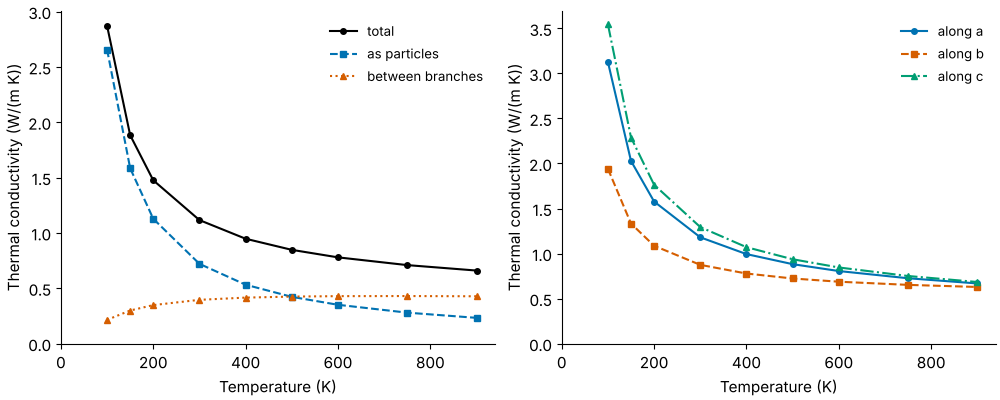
The lattice's thermal conductivity of S139, from the first run (on a mesh, with Lorentzian lines), as the mean over directions with its two parts (left), and in total along the conventional cell's axes (right).

#### Which phonons carry it

| Frequency (THz) | Particle conductivity at 300 K (mW/(m K)) |
| --- | --- |
| 0.00 to 4.95 | 672.0 |
| 4.95 to 9.90 | 36.4 |
| 9.90 to 14.85 | 9.7 |
| 14.85 to 19.81 | 2.4 |
| 19.81 to 24.76 | 0.0 |
| 24.76 to 29.71 | 0.0 |
| 29.71 to 34.66 | 0.0 |
| 34.66 to 39.61 | 0.0 |
| 39.61 to 44.56 | 0.0 |
| 44.56 to 49.51 | 0.0 |
| 49.51 to 54.46 | 0.0 |
| 54.46 to 59.42 | 0.0 |
| 59.42 to 64.37 | 0.0 |
| 64.37 to 69.32 | 0.0 |
| 69.32 to 74.27 | 0.0 |
| 74.27 to 79.22 | 0.0 |
| 79.22 to 84.17 | 0.0 |
| 84.17 to 89.12 | 0.0 |
| 89.12 to 94.07 | 0.0 |
| 94.07 to 99.03 | 0.0 |

| Mean free path up to (nm) | Share of the particle conductivity |
| --- | --- |
| 0.12 | 0.8% |
| 0.24 | 3.0% |
| 0.48 | 6.7% |
| 0.96 | 14.5% |
| 1.9 | 29.4% |
| 3.9 | 46.0% |
| 7.7 | 57.4% |
| 15 | 71.1% |
| 31 | 82.6% |
| 62 | 87.4% |

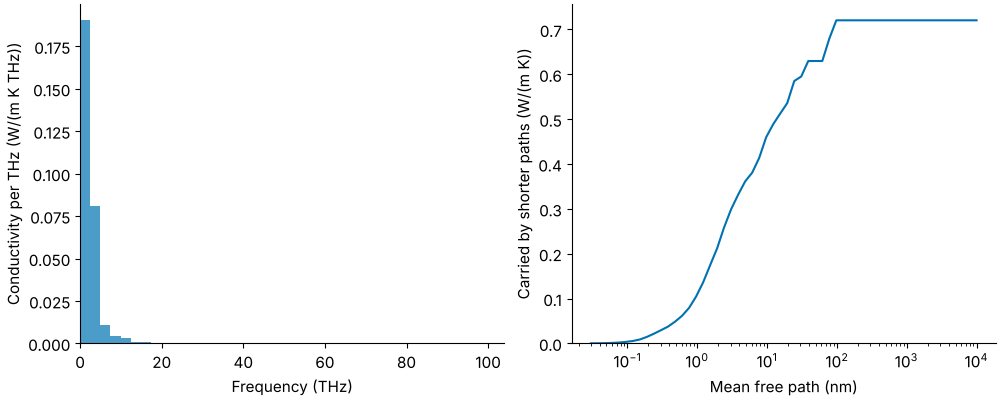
Which phonons of S139 carry the particle part of the conductivity at 300 K, by frequency (left) and accumulated over mean free path (right). Half of it comes from under 1.8 THz, and half from paths shorter than 4.7 nm.

Walls a distance L apart add a rate of about v/L to each mode. This is the mean conductivity with them, taking the terms between branches as unchanged, beside that of an isotopically pure crystal.

| T (K) | Large crystal | L = 10 nm | L = 30 nm | L = 100 nm | L = 1,000 nm | No isotopes |
| --- | --- | --- | --- | --- | --- | --- |
| 100 | 2.87 | 1.08 | 1.55 | 2.06 | 2.69 | 2.89 |
| 300 | 1.12 | 0.829 | 0.942 | 1.03 | 1.10 | 1.12 |
| 600 | 0.779 | 0.680 | 0.725 | 0.757 | 0.776 | 0.822 |

#### Convergence

At 300 K, as means over directions in W/(m K):

| Run | Wave vectors | Range of the constants (Å) | As particles | Between branches | Total |
| --- | --- | --- | --- | --- | --- |
| Main | 288 | 6.14 | 0.720 | 0.395 | 1.116 |
| Coarser mesh | 120 | 6.14 | 0.678 | 0.383 | 1.061 |
| Coarser mesh and shorter range | 120 | 5.04 | 0.647 | 0.386 | 1.032 |

The runs' differences give an error bar on the mean at 300 K. Where the finer mesh gives more, what a mesh misses is taken to go as its spacing.

| Source | Arithmetic | Change (W/(m K)) |
| --- | --- | --- |
| Mesh, carried on to an endless one | (1.116 − 1.061)/(∛(288/120) − 1) | 0.162 |
| Range of the constants | 1.032 − 1.061 | −0.029 |

The root of the sum of their squares is 0.165 W/(m K).

A finite mesh misses the longest sound waves, and relaxation times treat collisions that keep the crystal momentum as if they resisted the flow. Both tend to make the value too low, and leaving out four-phonon scattering and defects makes it too high.

### The polymorph's values

At 300 K the mean is 1.12 ± 0.16 W/(m K). That bar is the mean's alone, and covers the mesh and the range of the third-order constants, but those constants weren't tested against DFT for S139. It doesn't cover the harmonic supercell's size, four-phonon scattering, the shift of frequencies with temperature or defects, which may matter more.

At 300 K S139 conducts 1.18, 0.874 and 1.29 W/(m K) along its conventional axes a, b and c. Half of its particle part comes from mean free paths under 4.7 nm, and grains of 30 nm would bring the mean down to 0.942 W/(m K).

A screw axis or glide plane pairs bands on the zone's faces. Where the mesh has points there, their heat can be counted as coherence, so that share may be too high and the particle part too low. The total is hardly affected, but the figures for grains and free paths rest on the particle part. In S139 the modes' widths at 300 K average 8% of their frequencies, counting none as over 100%, and modes wider than their frequency hold 0.0% of the heat capacity. The theory takes the widths to be small, so the value is far rougher than its bar. In S139 69% of the rms force at 100 K isn't harmonic, so its values at that temperature and above are rough. No separate long-range electric term is added to the phonons, so the splitting of longitudinal from transverse optical modes is missing at Γ and rough near it. The values are for a perfect crystal, and assume that the phase survives at each temperature.



## Powder patterns and thermal motion of polymorph S139

DFT here is VASP in r²SCAN+rVV10.

The phonons here are calculated in the learned interatomic potential that was used for the structure search.

A powder pattern is how a laboratory would recognise the phase. The lines' places follow from the cell by Bragg's law, λ = 2d sin θ, and their strengths from the structure factor F = Σ f·exp(−2π² g·U·g)·exp(2πi g·r), summed over the atoms. Here g is the reciprocal vector of length 1/d, r an atom's place, U its tensor of mean square displacements, and f its scattering strength. For X-rays f starts at the atomic number and falls with sin θ/λ, and for neutrons it's a fixed length, which doesn't grow with the atomic number. Both come from standard tables for neutral, natural atoms. The wavelength is set to λ = 1.5406 Å (copper Kα₁) throughout.

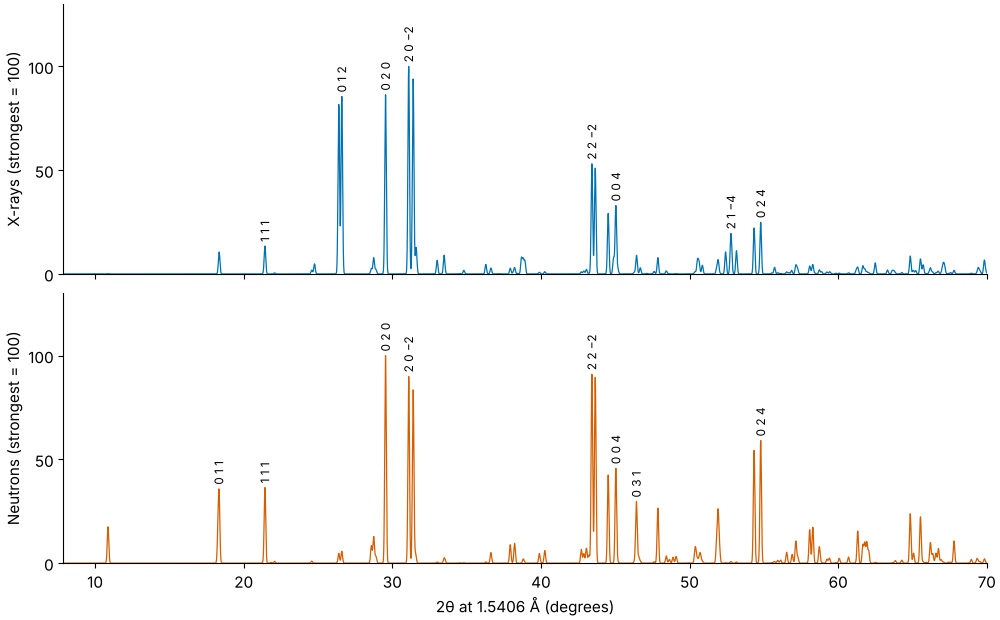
The calculated powder pattern of S139, for X-rays (top) and neutrons (bottom). Lines are given a full width of 0.12°, and some strong peaks are labelled, in the conventional cell of S139, by the reflection that adds the most at their top.

### Polymorph S139

DFT's static cell, in P2_1/c, has a = 8.100, b = 6.052 and c = 7.982 Å, with α = 90.0°, β = 90.6° and γ = 90.0°. The thermal strain comes from the learned potential's phonons in twelve strained cells. To first order it is the elastic compliance times Σ E·γ/V, where E is a mode's energy with its zero-point part, γ its Grüneisen tensor and V the volume. At 300 K that gives 0.41%, −0.15% and 0.79% along a, b and c. The cell then has a = 8.133, b = 6.043 and c = 8.045 Å, with α = 90.0°, β = 90.5° and γ = 90.0°, which is 1.1% larger in volume. The fractional coordinates are left as DFT's.

#### Thermal motion

An atom of mass m has U = Σ E·e·e*/(m·ω²), averaged over the mesh's wave vectors and summed over the branches, where E is a mode's energy with its zero-point part and e the atom's part of its eigenvector. These come from the learned potential's harmonic phonons, on a mesh of 12×8×8. A finite mesh misses a little of the longest waves' motion. At 300 K the distinct sites have the following, in Å², with B = 8π²U for the mean.

| Element and Wyckoff letter | x | y | z | Least U | Middle | Greatest | Mean U | B |
| --- | --- | --- | --- | --- | --- | --- | --- | --- |
| H e | 0.1391 | 0.8840 | 0.3984 | 0.0148 | 0.0535 | 0.1664 | 0.0782 | 6.18 |
| N e | 0.1227 | 0.7167 | 0.3773 | 0.0098 | 0.0114 | 0.0124 | 0.0112 | 0.88 |
| S e | 0.6339 | 0.7419 | 0.8815 | 0.0080 | 0.0088 | 0.0113 | 0.0093 | 0.74 |
| Sr e | 0.8966 | 0.8175 | 0.1345 | 0.0075 | 0.0089 | 0.0110 | 0.0091 | 0.72 |
| Sr e | 0.6403 | 0.2563 | 0.3717 | 0.0080 | 0.0090 | 0.0113 | 0.0094 | 0.75 |

| T (K) | Mean U of H | Mean U of N | Mean U of S | Mean U of Sr |
| --- | --- | --- | --- | --- |
| 0 | 0.0364 | 0.0044 | 0.0028 | 0.0018 |
| 100 | 0.0433 | 0.0056 | 0.0041 | 0.0035 |
| 200 | 0.0590 | 0.0082 | 0.0066 | 0.0063 |
| 300 | 0.0782 | 0.0112 | 0.0093 | 0.0093 |
| 400 | 0.0989 | 0.0144 | 0.0122 | 0.0123 |
| 600 | 0.1421 | 0.0210 | 0.0180 | 0.0183 |
| 900 | 0.2087 | 0.0311 | 0.0269 | 0.0274 |

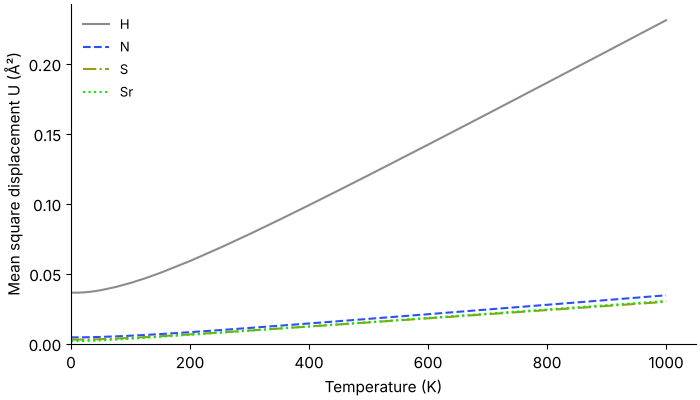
The harmonic mean square displacement along one direction in S139, averaged over directions and over each element's atoms. What remains at 0 K is zero-point motion.

#### The strongest X-ray line, worked through

For 2 0 −2, d = 2.8733 Å, so 2θ = 31.10° and sin θ/λ = 0.1740 per Å. Each element's sum is over its atoms in the calculated cell of 20, and holds their phases and thermal factors.

| Element | f (electrons) | Sum, real part | Imaginary part |
| --- | --- | --- | --- |
| H | 0.64 | −2.704 | 0.000 |
| N | 4.99 | −3.878 | 0.000 |
| S | 11.84 | −3.913 | 0.000 |
| Sr | 31.11 | −7.671 | 0.000 |

Adding f times each sum gives |F| = 306.1 electrons. The line's strength is |F|² times the number of equivalent reflections, 2, times the Lorentz and polarisation factor (1 + cos²2θ)/(sin²θ·cos θ) = 25.0. Neutrons have the same form without the factor 1 + cos²2θ.

#### Lines

From 2θ = 3.1° to 70°, 126 distinct reflections reach 1% of the strongest for X-rays or for neutrons. Reflections that overlap are listed apart.

| h k l | d (Å) | 2θ (°) | Equivalents | X-ray F (electrons) | X-ray strength (strongest = 100) | Neutron F (fm) | Neutron strength (strongest = 100) |
| --- | --- | --- | --- | --- | --- | --- | --- |
| 1 0 0 | 8.1331 | 10.87 | 2 | 4.0 | 0.2 | 14.4 | 17.5 |
| 1 1 0 | 4.8504 | 18.28 | 4 | 6.6 | 0.3 | 15.7 | 14.9 |
| 0 1 1 | 4.8316 | 18.35 | 4 | 40.3 | 10.5 | 22.1 | 29.0 |
| 1 1 1 | 4.1436 | 21.43 | 4 | 53.5 | 13.4 | 28.7 | 36.5 |
| 1 0 −2 | 3.6191 | 24.58 | 2 | 32.1 | 1.8 | 7.6 | 1.0 |
| 1 0 2 | 3.5923 | 24.76 | 2 | 53.0 | 4.9 | 1.8 | 0.1 |
| 2 1 0 | 3.3737 | 26.40 | 4 | 164.2 | 81.6 | 12.7 | 4.7 |
| 0 1 2 | 3.3485 | 26.60 | 4 | 169.3 | 85.4 | 14.0 | 5.7 |
| 2 1 −1 | 3.1199 | 28.59 | 4 | 32.0 | 2.6 | 18.1 | 8.3 |
| 1 1 −2 | 3.1048 | 28.73 | 4 | 25.5 | 1.6 | 10.0 | 2.5 |
| 2 1 1 | 3.1026 | 28.75 | 4 | 49.8 | 6.3 | 20.4 | 10.4 |
| 1 1 2 | 3.0878 | 28.89 | 4 | 29.3 | 2.1 | 11.4 | 3.2 |
| 0 2 0 | 3.0213 | 29.54 | 2 | 269.2 | 86.4 | 91.6 | 100.0 |
| 2 0 −2 | 2.8733 | 31.10 | 2 | 306.1 | 100.0 | 91.2 | 89.9 |
| 2 0 2 | 2.8465 | 31.40 | 2 | 299.8 | 94.0 | 88.6 | 83.5 |
| 1 2 0 | 2.8322 | 31.56 | 4 | 31.0 | 2.0 | 14.5 | 4.4 |
| 0 2 1 | 2.8284 | 31.61 | 4 | 74.1 | 11.3 | 0.9 | 0.0 |
| 3 0 0 | 2.7110 | 33.01 | 2 | 83.7 | 6.6 | 7.6 | 0.6 |
| 1 2 −1 | 2.6742 | 33.48 | 4 | 69.6 | 8.8 | 10.6 | 2.1 |
| 1 2 1 | 2.6688 | 33.55 | 4 | 17.8 | 0.6 | 7.4 | 1.0 |
| 2 1 2 | 2.5751 | 34.81 | 4 | 32.4 | 1.8 | 3.6 | 0.2 |
| 3 1 0 | 2.4735 | 36.29 | 4 | 54.7 | 4.6 | 6.1 | 0.6 |
| 0 1 3 | 2.4512 | 36.63 | 4 | 43.7 | 2.9 | 17.9 | 5.1 |
| 3 1 −1 | 2.3700 | 37.93 | 4 | 44.6 | 2.8 | 24.3 | 8.9 |
| 1 1 −3 | 2.3525 | 38.23 | 4 | 47.0 | 3.0 | 25.4 | 9.5 |
| 2 2 −1 | 2.3256 | 38.69 | 4 | 74.8 | 7.4 | 0.4 | 0.0 |
| 1 2 −2 | 2.3193 | 38.79 | 4 | 56.2 | 4.2 | 6.5 | 0.6 |
| 2 2 1 | 2.3184 | 38.81 | 4 | 45.0 | 2.7 | 9.9 | 1.4 |
| 1 2 2 | 2.3122 | 38.92 | 4 | 67.9 | 6.0 | 5.2 | 0.4 |
| 3 0 −2 | 2.2579 | 39.89 | 2 | 35.9 | 0.8 | 26.1 | 4.7 |
| 3 0 2 | 2.2384 | 40.26 | 2 | 42.2 | 1.1 | 30.0 | 6.1 |
| 3 1 −2 | 2.1151 | 42.72 | 4 | 30.7 | 1.0 | 23.3 | 6.6 |
| 2 1 −3 | 2.1073 | 42.88 | 4 | 36.5 | 1.4 | 19.5 | 4.6 |
| 3 1 2 | 2.0990 | 43.06 | 4 | 45.7 | 2.2 | 24.5 | 7.2 |
| 2 1 3 | 2.0914 | 43.22 | 4 | 17.4 | 0.3 | 18.1 | 3.9 |
| 2 2 −2 | 2.0821 | 43.43 | 4 | 227.7 | 53.1 | 87.9 | 91.0 |
| 2 2 2 | 2.0718 | 43.65 | 4 | 224.4 | 51.0 | 87.6 | 89.5 |
| 4 0 0 | 2.0333 | 44.52 | 2 | 245.4 | 29.2 | 86.8 | 42.5 |
| 3 2 0 | 2.0178 | 44.88 | 4 | 89.7 | 7.7 | 2.9 | 0.1 |
| 0 0 4 | 2.0113 | 45.04 | 2 | 263.7 | 32.8 | 90.9 | 45.7 |
| 0 2 3 | 2.0056 | 45.17 | 4 | 50.6 | 2.4 | 7.7 | 0.6 |
| 1 3 0 | 1.9551 | 46.41 | 4 | 41.5 | 1.5 | 36.1 | 13.7 |
| 3 2 1 | 1.9540 | 46.44 | 4 | 54.2 | 2.6 | 9.4 | 0.9 |
| 0 3 1 | 1.9539 | 46.44 | 4 | 75.8 | 5.1 | 39.0 | 15.9 |
| 1 0 4 | 1.9482 | 46.58 | 2 | 13.3 | 0.1 | 23.0 | 2.8 |
| 1 2 3 | 1.9441 | 46.68 | 4 | 58.4 | 3.0 | 8.8 | 0.8 |
| 0 1 4 | 1.9083 | 47.61 | 4 | 38.3 | 1.2 | 8.0 | 0.6 |
| 1 3 1 | 1.8989 | 47.87 | 4 | 97.4 | 7.8 | 51.5 | 26.4 |
| 4 1 −1 | 1.8779 | 48.43 | 4 | 42.8 | 1.5 | 18.8 | 3.4 |
| 4 1 1 | 1.8703 | 48.64 | 4 | 11.2 | 0.1 | 13.6 | 1.8 |
| 1 1 −4 | 1.8616 | 48.89 | 4 | 2.7 | 0.0 | 17.2 | 2.8 |
| 1 1 4 | 1.8542 | 49.09 | 4 | 15.4 | 0.2 | 18.5 | 3.3 |
| 3 1 3 | 1.8105 | 50.36 | 4 | 34.9 | 0.9 | 22.1 | 4.5 |
| 3 2 −2 | 1.8087 | 50.41 | 4 | 0.6 | 0.0 | 21.5 | 4.2 |
| 2 3 0 | 1.8049 | 50.53 | 4 | 82.5 | 4.9 | 15.1 | 2.1 |
| 2 2 −3 | 1.8038 | 50.56 | 4 | 55.2 | 2.2 | 2.1 | 0.0 |
| 0 3 2 | 1.8010 | 50.64 | 4 | 84.9 | 5.2 | 14.8 | 2.0 |
| 3 2 2 | 1.7986 | 50.72 | 4 | 3.4 | 0.0 | 21.3 | 4.1 |
| 2 2 3 | 1.7938 | 50.86 | 4 | 75.4 | 4.1 | 8.9 | 0.7 |
| 2 3 −1 | 1.7627 | 51.82 | 4 | 62.4 | 2.7 | 33.3 | 9.7 |
| 1 3 −2 | 1.7600 | 51.91 | 4 | 20.1 | 0.3 | 30.9 | 8.3 |
| 2 3 1 | 1.7596 | 51.92 | 4 | 94.4 | 6.1 | 41.4 | 14.9 |
| 1 3 2 | 1.7569 | 52.01 | 4 | 26.7 | 0.5 | 28.3 | 7.0 |
| 4 1 −2 | 1.7440 | 52.42 | 4 | 126.1 | 10.6 | 5.4 | 0.2 |
| 2 1 −4 | 1.7335 | 52.76 | 4 | 138.2 | 12.6 | 8.9 | 0.7 |
| 4 1 2 | 1.7320 | 52.82 | 4 | 119.7 | 9.4 | 4.5 | 0.2 |
| 2 1 4 | 1.7217 | 53.16 | 4 | 131.5 | 11.2 | 8.0 | 0.5 |
| 4 2 0 | 1.6869 | 54.34 | 4 | 189.7 | 22.2 | 82.1 | 54.4 |
| 0 2 4 | 1.6742 | 54.79 | 4 | 202.9 | 24.9 | 86.1 | 59.1 |
| 4 2 1 | 1.6484 | 55.72 | 4 | 72.9 | 3.1 | 8.1 | 0.5 |
| 1 2 −4 | 1.6424 | 55.94 | 4 | 31.8 | 0.6 | 12.6 | 1.2 |
| 1 2 4 | 1.6373 | 56.13 | 4 | 19.0 | 0.2 | 13.8 | 1.5 |
| 5 0 0 | 1.6266 | 56.53 | 2 | 59.2 | 1.0 | 37.3 | 5.3 |
| 3 2 −3 | 1.6178 | 56.87 | 4 | 55.1 | 1.7 | 3.7 | 0.1 |
| 3 3 0 | 1.6168 | 56.91 | 4 | 6.6 | 0.0 | 23.5 | 4.2 |
| 0 3 3 | 1.6105 | 57.15 | 4 | 84.9 | 4.0 | 37.5 | 10.5 |
| 3 0 4 | 1.6081 | 57.24 | 2 | 87.1 | 2.1 | 12.9 | 0.6 |
| 3 2 3 | 1.6070 | 57.29 | 4 | 41.3 | 0.9 | 18.3 | 2.5 |
| 3 3 −1 | 1.5868 | 58.08 | 4 | 84.7 | 3.8 | 47.0 | 16.1 |
| 1 3 −3 | 1.5815 | 58.29 | 4 | 89.5 | 4.2 | 48.5 | 17.0 |
| 5 1 0 | 1.5707 | 58.74 | 4 | 59.3 | 1.8 | 31.6 | 7.2 |
| 3 1 −4 | 1.5671 | 58.89 | 4 | 46.5 | 1.1 | 6.5 | 0.3 |
| 4 1 3 | 1.5584 | 59.25 | 4 | 41.6 | 0.9 | 16.3 | 1.9 |
| 0 1 5 | 1.5548 | 59.40 | 4 | 19.6 | 0.2 | 16.2 | 1.8 |
| 5 1 1 | 1.5390 | 60.07 | 4 | 28.6 | 0.4 | 18.5 | 2.4 |
| 1 1 5 | 1.5246 | 60.69 | 4 | 34.4 | 0.6 | 20.8 | 2.9 |
| 5 0 −2 | 1.5129 | 61.21 | 2 | 87.6 | 1.8 | 9.7 | 0.3 |
| 0 4 0 | 1.5107 | 61.32 | 2 | 114.9 | 3.1 | 67.8 | 15.4 |
| 5 0 2 | 1.5031 | 61.66 | 2 | 109.0 | 2.8 | 18.2 | 1.1 |
| 3 3 −2 | 1.5031 | 61.66 | 4 | 50.0 | 1.2 | 33.8 | 7.6 |
| 2 3 −3 | 1.5003 | 61.79 | 4 | 71.9 | 2.4 | 38.1 | 9.6 |
| 3 3 2 | 1.4973 | 61.92 | 4 | 49.0 | 1.1 | 38.8 | 9.9 |
| 2 3 3 | 1.4945 | 62.05 | 4 | 36.3 | 0.6 | 29.7 | 5.8 |
| 1 4 0 | 1.4853 | 62.48 | 4 | 80.9 | 2.9 | 1.2 | 0.0 |
| 0 4 1 | 1.4847 | 62.51 | 4 | 75.5 | 2.6 | 7.7 | 0.4 |
| 5 1 −2 | 1.4676 | 63.32 | 4 | 65.8 | 1.9 | 1.9 | 0.0 |
| 1 4 −1 | 1.4610 | 63.64 | 4 | 59.6 | 1.5 | 3.2 | 0.1 |
| 5 1 2 | 1.4587 | 63.75 | 4 | 57.2 | 1.4 | 5.1 | 0.2 |
| 2 1 −5 | 1.4567 | 63.85 | 4 | 30.6 | 0.4 | 13.7 | 1.2 |
| 2 1 5 | 1.4479 | 64.28 | 4 | 39.7 | 0.7 | 15.1 | 1.4 |
| 4 0 −4 | 1.4366 | 64.85 | 2 | 203.8 | 8.6 | 87.8 | 23.8 |
| 4 2 −3 | 1.4329 | 65.04 | 4 | 61.1 | 1.5 | 5.0 | 0.2 |
| 5 2 0 | 1.4322 | 65.07 | 4 | 23.5 | 0.2 | 27.5 | 4.6 |
| 3 2 −4 | 1.4295 | 65.21 | 4 | 62.6 | 1.6 | 1.2 | 0.0 |
| 4 0 4 | 1.4232 | 65.53 | 2 | 187.0 | 7.1 | 82.0 | 20.4 |
| 4 2 3 | 1.4229 | 65.55 | 4 | 11.0 | 0.0 | 14.2 | 1.2 |
| 0 2 5 | 1.4202 | 65.69 | 4 | 63.4 | 1.6 | 10.1 | 0.6 |
| 3 2 4 | 1.4195 | 65.73 | 4 | 85.9 | 3.0 | 5.0 | 0.2 |
| 4 3 −1 | 1.4104 | 66.21 | 4 | 84.3 | 2.8 | 40.4 | 9.8 |
| 5 2 1 | 1.4081 | 66.33 | 4 | 47.6 | 0.9 | 16.6 | 1.6 |
| 4 3 1 | 1.4072 | 66.38 | 4 | 24.2 | 0.2 | 23.5 | 3.3 |
| 1 3 −4 | 1.4035 | 66.58 | 4 | 37.3 | 0.5 | 28.3 | 4.8 |
| 1 2 −5 | 1.4010 | 66.71 | 4 | 51.3 | 1.0 | 2.4 | 0.0 |
| 1 3 4 | 1.4003 | 66.74 | 4 | 31.0 | 0.4 | 34.4 | 7.0 |
| 1 2 5 | 1.3971 | 66.92 | 4 | 27.8 | 0.3 | 15.2 | 1.4 |
| 2 4 −1 | 1.3954 | 67.01 | 4 | 77.2 | 2.3 | 7.6 | 0.3 |
| 1 4 −2 | 1.3941 | 67.08 | 4 | 91.4 | 3.2 | 8.4 | 0.4 |
| 1 4 2 | 1.3925 | 67.17 | 4 | 87.6 | 3.0 | 1.2 | 0.0 |
| 3 3 3 | 1.3812 | 67.79 | 4 | 68.3 | 1.8 | 42.9 | 10.7 |
| 5 1 −3 | 1.3607 | 68.96 | 4 | 31.4 | 0.4 | 17.8 | 1.8 |
| 3 1 −5 | 1.3541 | 69.34 | 4 | 35.1 | 0.4 | 19.1 | 2.1 |
| 5 2 −2 | 1.3528 | 69.42 | 4 | 88.7 | 2.8 | 9.9 | 0.5 |
| 4 3 −2 | 1.3510 | 69.52 | 4 | 62.9 | 1.4 | 11.3 | 0.7 |
| 2 3 −4 | 1.3461 | 69.81 | 4 | 68.9 | 1.7 | 9.9 | 0.5 |
| 5 2 2 | 1.3458 | 69.83 | 4 | 101.8 | 3.7 | 12.2 | 0.8 |
| 4 3 2 | 1.3454 | 69.86 | 4 | 63.9 | 1.5 | 12.5 | 0.9 |

### Limits

As a test, six supercells were drawn from the harmonic phonons' own distribution of displacements, with zero-point motion. This is the rms force that the harmonic constants miss in them, as a share of the whole, at the first of 100, 300 and 600 K where it passes 40%. A large share need not shift an element's mean frequency much.

| T (K) | All atoms of S139 | H | N | S | Sr |
| --- | --- | --- | --- | --- | --- |
| 100 | 69% | 70% | 72% | 15% | 33% |

Texture, absorption, anomalous scattering and diffuse scattering are left out. In S139 69% of the rms force at 100 K isn't harmonic, so its values at that temperature and above are rough. No separate long-range electric term is added to the phonons, so the splitting of longitudinal from transverse optical modes is missing at Γ and rough near it. Ordinary hydrogen gives neutrons a large incoherent background, and the deuteride's strengths would differ.
